# Simulated properties of Ge2Bi3Sb3F32, polymorph F2 (part 3 of 3)

The nominal charges in Ge2Bi3Sb3F32 are Ge +4, Bi +3, Sb +5 and F -1. A structure search gave the polymorphs and their orderings their names. “The learned potential” is the interatomic potential of that search. PET-MAD and PET-OMat are open learned potentials, and are named wherever they're used. These logs supplement a report on the compound, whose other calculations supply the inputs that aren't derived here.

F2-1, one ordering of polymorph F2, as relaxed in r²SCAN+rVV10 with no U, in fractional coordinates:
P1; a 8.114, b 9.276, c 9.400, α 79.2, β 64.5, γ 67.4
Ge 0.320 0.100 0.320
Ge 0.890 0.273 0.998
Bi 0.883 0.407 0.627
Bi 0.798 0.114 0.369
Bi 0.383 0.326 0.985
Sb 0.368 0.548 0.543
Sb 0.025 0.693 0.163
Sb 0.664 0.902 0.753
F 0.760 0.794 0.211
F 0.915 0.081 0.091
F 0.798 0.822 0.884
F 0.632 0.298 0.059
F 0.499 0.334 0.473
F 0.536 0.108 0.323
F 0.135 0.523 0.564
F 0.253 0.310 0.258
F 0.599 0.435 0.807
F 0.106 0.107 0.288
F 0.315 0.448 0.749
F 0.736 0.700 0.677
F 0.104 0.795 0.969
F 0.044 0.519 0.064
F 0.449 0.075 0.107
F 0.141 0.237 0.953
F 0.859 0.459 0.903
F 0.297 0.572 0.111
F 0.556 0.996 0.599
F 0.027 0.842 0.277
F 0.598 0.117 0.804
F 0.426 0.894 0.902
F 0.365 0.908 0.377
F 0.608 0.555 0.526
F 0.817 0.334 0.198
F 0.891 0.931 0.582
F 0.415 0.612 0.334
F 0.806 0.254 0.536
F 0.171 0.179 0.515
F 0.228 0.740 0.639
F 0.941 0.203 0.809
F 0.964 0.576 0.358
Ge has 6 F at 1.71–1.86 Å; Bi has 6 or 9 F at 2.14–2.61 Å (uncounted ones from 2.59); Sb has 6 F at 1.85–1.96 Å.
By those neighbours, no two Ge share an anion; the Bi polyhedra share corners with one another and form isolated groups; no two Sb share an anion. All the bonds between cations and anions together form a three-dimensional network.

A calculation below may use another cell or other axes, or relax the structure again.

## Optical transitions of the defects in polymorph F2 of Ge₂Bi₃Sb₃F₃₂

Light moves an electron faster than the atoms can follow. So a defect absorbs at its level's distance from a band plus the energy by which its new charge then relaxes, and emits at that distance less the relaxation of its old one. Each of those relaxation energies needs one charge calculated with the atoms where the other charge had left them.

The supercell of 120 atoms, the settings of VASP's r²SCAN+rVV10, the formation energy and the crystal's chemical potentials are those of the native point defects. There the perfect cell's energy was −1414.8128 eV, and HSE06's band edges gave E_v = −2.768 eV and a gap of 6.33 eV.

In such a cell the atoms screen the old charge q′, and only the electrons screen the new one, q. A unit charge's images cost 0.7225 eV with the electronic permittivity (as DFT gave it for the dielectric response, with principal values of 2.31, 2.36 and 2.42) and 0.1747 eV with the static one, so the relaxed atoms hold a charge p = −q′(1 − 0.1747/0.7225). After Gake, Kumagai, Freysoldt and Oba, the correction is then the old charge's own, less 0.7225(q′ + p)², plus 0.7225(q + p)², less (q + p)C + (q − q′)C′. C is the constant by which the sudden change of potential at the far atoms differs from a point charge's, and C′ is the old charge's such constant, from its table. That point charge is put on the atom with the largest share of the orbital, if that is over a quarter, and otherwise on the defect. A transition's error bar has those two constants' scatter and the two states' change with k. Levels in the gap were taken with common defects first. The list needn't be complete, and some of its defects may be rare.

### The Bi-on-Sb antisite (−1/−2)

Among the native defects, the two relaxed states gave these values.

| State | E_defect − E_perfect (eV) | Far atoms' constant (V) | E_corr (eV) | E_f against the pure elements, at E_F = 0 (eV) |
|---|---|---|---|---|
| Bi-on-Sb antisite at −1 | −29.144 | −0.018 | 0.157 | 6.45 |
| Bi-on-Sb antisite at −2 | −28.794 | −0.034 | 0.631 | 10.05 |

At charge −1, with the atoms of charge −2, VASP ended with these iterations and levels, in eV.

```
       N       E                     dE             d eps       ncg     rms          rms(c)
DAV:   1    -0.144294623183E+04   -0.14429E+04   -0.17491E-04  1020   0.265E-02    0.141E-02
DAV:   2    -0.144294624018E+04   -0.83443E-05   -0.24899E-05  1020   0.870E-03    0.169E-02
DAV:   3    -0.144294623384E+04    0.63404E-05   -0.70010E-06  1020   0.402E-03
   1 F= -.14429462E+04 E0= -.14429462E+04  d E =-.298780E-13  mag=     1.0000

  free  energy   TOTEN  =     -1442.94623384 eV
  energy  without entropy=    -1442.94623384  energy(sigma->0) =    -1442.94623384

 spin component 1
 k-point     1 :       0.2300   -0.2300   -0.2500
  band No.  band energies     occupation
    389      -2.0329      1.00000
    390      -2.0074      1.00000
    391      -1.9261      1.00000
    392      -1.9225      1.00000
    393      -1.8646      1.00000
    394      -1.7490      1.00000
    395       3.2941      0.00000
    396       3.4305      0.00000
    397       3.5148      0.00000
    398       3.6252      0.00000
    399       3.7101      0.00000
    400       3.7793      0.00000
 spin component 2
 k-point     1 :       0.2300   -0.2300   -0.2500
  band No.  band energies     occupation
    388      -2.0293      1.00000
    389      -1.9859      1.00000
    390      -1.9502      1.00000
    391      -1.9224      1.00000
    392      -1.8743      1.00000
    393      -1.8251      1.00000
    394      -1.2557      0.00000
    395       3.2973      0.00000
    396       3.4328      0.00000
    397       3.5184      0.00000
    398       3.6289      0.00000
    399       3.7153      0.00000
```

This single point took 3 min of wall time on 60 CPU cores. Its potentials at the atoms were these, and are compared with those of the old charge's relaxed cell. Its atoms are F 1 to 96, Ge 97 to 102, Sb 103 to 110 and Bi 111 to 120.

```
       1 -82.5024       2 -82.9350       3 -82.7972       4 -82.8581       5 -83.2784
       6 -82.5280       7 -83.2895       8 -82.9791       9 -82.8154      10 -82.6904
      11 -83.1569      12 -83.1707      13 -82.4580      14 -83.6983      15 -82.6851
      16 -82.7141      17 -83.0052      18 -83.0693      19 -82.7521      20 -83.1889
      21 -83.5818      22 -82.5743      23 -81.7463      24 -83.1208      25 -83.2153
      26 -82.6269      27 -82.3842      28 -82.4049      29 -82.7322      30 -82.4342
      31 -82.6560      32 -82.9049      33 -82.9575      34 -82.2887      35 -82.7172
      36 -82.8490      37 -83.1872      38 -82.5950      39 -83.2107      40 -82.9954
      41 -82.7324      42 -82.9815      43 -83.3777      44 -83.4130      45 -82.1741
      46 -83.1447      47 -82.7498      48 -82.8486      49 -82.6908      50 -83.3606
      51 -83.2651      52 -83.3273      53 -83.0870      54 -82.6674      55 -81.7539
      56 -83.1966      57 -82.1359      58 -83.2743      59 -82.4788      60 -82.9664
      61 -82.8000      62 -82.3516      63 -83.3786      64 -82.9775      65 -82.4220
      66 -83.1368      67 -82.6854      68 -83.1296      69 -83.3704      70 -82.7628
      71 -83.6051      72 -82.8366      73 -82.4799      74 -83.0616      75 -83.3144
      76 -83.2243      77 -82.7048      78 -83.0268      79 -83.1903      80 -82.6056
      81 -82.7061      82 -82.9989      83 -83.1537      84 -83.5327      85 -83.5789
      86 -82.6429      87 -81.6698      88 -83.3304      89 -83.1923      90 -83.2167
      91 -82.5701      92 -82.5928      93 -82.4225      94 -82.7613      95 -83.1936
      96 -82.9187      97 -39.9205      98 -40.0484      99 -40.0057     100 -40.4924
     101 -40.0222     102 -40.4326     103 -98.4615     104 -98.7325     105 -98.4695
     106 -98.4565     107 -98.6648     108 -98.6788     109 -98.3478     110 -98.6054
     111 -72.2615     112 -71.7920     113 -71.8018     114 -71.7692     115 -71.9140
     116 -71.5590     117 -71.7175     118 -71.7849     119 -71.9173     120 -71.8126
```

Here p = 1.516, and C = 0.056 V with a scatter of 0.051 V, so the correction is 0.631 − 0.7225 × (−0.484)² + 0.7225 × (0.516)² − (0.516)(0.056) − (+1)(−0.034) = +0.660 eV. Charge −1 then relaxes by (−1442.9462 + (0.660)) − (−1443.9566 + (0.157)) = 1.51 eV.

At charge −2, with the atoms of charge −1, VASP ended with these iterations and levels, in eV.

```
       N       E                     dE             d eps       ncg     rms          rms(c)
...
DAV:   3    -0.144250289320E+04    0.21042E-01   -0.38464E-01   885   0.127E+00    0.122E+00
DAV:   4    -0.144250764446E+04   -0.47513E-02   -0.55440E-02   900   0.506E-01    0.605E-01
DAV:   5    -0.144250784555E+04   -0.20109E-03   -0.23464E-02   915   0.313E-01    0.208E-01
DAV:   6    -0.144250740389E+04    0.44166E-03   -0.43117E-03   900   0.122E-01    0.122E-01
DAV:   7    -0.144250714478E+04    0.25911E-03   -0.44335E-04   555   0.642E-02    0.484E-02
DAV:   8    -0.144250702322E+04    0.12156E-03   -0.28037E-04   510   0.586E-02
   1 F= -.14425070E+04 E0= -.14425070E+04  d E =-.351141E-19

  free  energy   TOTEN  =     -1442.50702322 eV
  energy  without entropy=    -1442.50702322  energy(sigma->0) =    -1442.50702322

 k-point     1 :       0.2300   -0.2300   -0.2500
  band No.  band energies     occupation
    389      -0.6959      2.00000
    390      -0.0252      2.00000
    391       0.0170      2.00000
    392       0.1148      2.00000
    393       0.1933      2.00000
    394       2.2395      2.00000
    395       3.0606      0.00000
    396       3.1359      0.00000
    397       3.2831      0.00000
    398       3.4100      0.00000
    399       3.5518      0.00000
    400       3.6176      0.00000
```

This single point took 2 min of wall time on 60 CPU cores. Its potentials at the atoms were these, and are compared with those of the old charge's relaxed cell. Its atoms are F 1 to 96, Ge 97 to 102, Sb 103 to 110 and Bi 111 to 120.

```
       1 -82.5741       2 -83.1296       3 -79.0387       4 -83.2952       5 -83.6504
       6 -82.9762       7 -83.6567       8 -83.3105       9 -82.6658      10 -82.7470
      11 -83.4979      12 -81.2372      13 -82.3841      14 -83.3584      15 -83.0610
      16 -83.0869      17 -82.5453      18 -83.4308      19 -80.6566      20 -83.6248
      21 -83.9873      22 -79.0306      23 -81.9411      24 -83.2107      25 -83.4954
      26 -80.6616      27 -82.7638      28 -82.6204      29 -82.9123      30 -82.6757
      31 -82.8243      32 -82.8565      33 -82.5147      34 -82.4619      35 -83.1794
      36 -82.9807      37 -83.1500      38 -82.5107      39 -83.5213      40 -83.2941
      41 -82.6768      42 -83.3872      43 -83.3181      44 -83.7828      45 -82.3954
      46 -83.5496      47 -83.0480      48 -82.7185      49 -83.0429      50 -83.3396
      51 -83.7107      52 -83.5460      53 -81.5276      54 -83.1110      55 -81.7544
      56 -83.3408      57 -82.3347      58 -83.6894      59 -82.5845      60 -82.5442
      61 -82.9841      62 -82.6868      63 -83.3573      64 -83.2329      65 -82.8300
      66 -83.2881      67 -83.1401      68 -83.1406      69 -83.7060      70 -82.8967
      71 -83.3448      72 -82.8263      73 -82.9576      74 -83.0952      75 -83.4523
      76 -83.7869      77 -82.3194      78 -83.1743      79 -82.4710      80 -82.8243
      81 -83.1229      82 -83.0566      83 -83.6634      84 -83.2551      85 -84.0729
      86 -83.1031      87 -81.8740      88 -83.6343      89 -83.5785      90 -83.6531
      91 -82.7098      92 -83.0994      93 -82.5371      94 -82.4855      95 -83.4947
      96 -83.3593      97 -40.1970      98 -40.1554      99 -40.2321     100 -40.7401
     101 -39.9842     102 -40.6969     103 -98.7582     104 -98.6053     105 -98.6435
     106 -98.6973     107 -99.1215     108 -98.7475     109 -98.4176     110 -99.0964
     111 -68.0675     112 -71.4220     113 -72.1201     114 -72.0609     115 -71.9995
     116 -70.9020     117 -71.3840     118 -72.2185     119 -72.2967     120 -72.1691
```

Here p = 0.758, and C = −0.034 V with a scatter of 0.042 V, so the correction is 0.157 − 0.7225 × (−0.242)² + 0.7225 × (−1.242)² − (−1.242)(−0.034) − (−1)(−0.018) = +1.169 eV. Charge −2 then relaxes by (−1442.5070 + (1.169)) − (−1443.6070 + (0.631)) = 1.64 eV.

The level is the difference of the two formation energies, 10.05 − (6.45) = 3.59 eV above the valence band. Between the two relaxed structures the atoms move by ΔQ = √(Σ m Δr²) = 8.07 amu^½ Å, and the furthest by 0.60 Å. ΔQ counts only the supercell's atoms, so the frequency takes the relaxation energies E′ before any correction, 1.010 eV at charge −1 and 1.100 eV at −2. Taking that one coordinate as harmonic, ħω = ħ√(2E′)/ΔQ is then 11.4 and 11.9 meV. The Huang–Rhys factors, the corrected energies over those, are 132.9 and 137.8. An emission band's width is √(8 ln 2) S_g ħω_g √(coth(ħω_e/2kT)/S_e), where g is the state that it ends in and e the one that it starts from.

| The carrier comes from or goes to the | Zero-phonon line (eV) | Absorption (eV) | Emission (eV) | Width at 300 K (eV) |
|---|---|---|---|---|
| conduction band | 6.33 − 3.59 = 2.74 | 2.74 + 1.51 = 4.25 ± 0.19 | 2.74 − 1.64 = 1.10 ± 0.13 | 0.72 |
| valence band | 3.59 | 3.59 + 1.64 = 5.23 ± 0.13 | 3.59 − 1.51 = 2.08 ± 0.19 | 0.64 |

### The Bi-on-Sb antisite (0/−1)

Among the native defects, the two relaxed states gave these values.

| State | E_defect − E_perfect (eV) | Far atoms' constant (V) | E_corr (eV) | E_f against the pure elements, at E_F = 0 (eV) |
|---|---|---|---|---|
| Bi-on-Sb antisite at 0 | −29.403 | 0.000 | 0.000 | 3.27 |
| Bi-on-Sb antisite at −1 | −29.144 | −0.018 | 0.157 | 6.45 |

At charge 0, with the atoms of charge −1, VASP ended with these iterations and levels, in eV.

```
       N       E                     dE             d eps       ncg     rms          rms(c)
...
DAV:   2    -0.144310425335E+04    0.45723E+00   -0.23746E+00   840   0.278E+00    0.243E+00
DAV:   3    -0.144308960615E+04    0.14647E-01   -0.40248E-01   840   0.117E+00    0.119E+00
DAV:   4    -0.144309446385E+04   -0.48577E-02   -0.53373E-02   840   0.517E-01    0.590E-01
DAV:   5    -0.144309551752E+04   -0.10537E-02   -0.24445E-02   855   0.319E-01    0.204E-01
DAV:   6    -0.144309545333E+04    0.64181E-04   -0.36628E-03   855   0.119E-01    0.138E-01
DAV:   7    -0.144309542628E+04    0.27058E-04   -0.50663E-04   465   0.589E-02
   1 F= -.14430954E+04 E0= -.14430954E+04  d E =-.262697E-33

  free  energy   TOTEN  =     -1443.09542628 eV
  energy  without entropy=    -1443.09542628  energy(sigma->0) =    -1443.09542628

 k-point     1 :       0.2300   -0.2300   -0.2500
  band No.  band energies     occupation
    388      -2.0231      2.00000
    389      -1.9996      2.00000
    390      -1.9808      2.00000
    391      -1.9554      2.00000
    392      -1.9266      2.00000
    393      -1.8549      2.00000
    394      -1.3676      0.00000
    395       3.4011      0.00000
    396       3.4503      0.00000
    397       3.5790      0.00000
    398       3.6898      0.00000
    399       3.7777      0.00000
```

This single point took 2 min of wall time on 60 CPU cores. Its potentials at the atoms were these, and are compared with those of the old charge's relaxed cell. Its atoms are F 1 to 96, Ge 97 to 102, Sb 103 to 110 and Bi 111 to 120.

```
       1 -82.4954       2 -82.9501       3 -83.6866       4 -82.8142       5 -83.2396
       6 -82.5528       7 -83.2304       8 -82.9481       9 -82.8243      10 -82.9563
      11 -83.1326      12 -83.9812      13 -82.4354      14 -83.3975      15 -82.6468
      16 -82.6338      17 -82.9715      18 -83.0760      19 -83.8297      20 -83.2669
      21 -83.4925      22 -83.5813      23 -81.7032      24 -83.1705      25 -83.1696
      26 -83.7316      27 -82.3316      28 -82.6322      29 -82.7178      30 -82.3861
      31 -82.9379      32 -83.0435      33 -82.7099      34 -82.6468      35 -82.5749
      36 -82.9105      37 -83.3224      38 -82.8138      39 -83.1718      40 -82.9466
      41 -82.7562      42 -82.8884      43 -83.3228      44 -83.2580      45 -82.1952
      46 -83.1468      47 -82.6749      48 -82.9086      49 -82.6755      50 -83.2169
      51 -83.1449      52 -83.3063      53 -84.1231      54 -82.5343      55 -81.7535
      56 -83.1600      57 -82.5670      58 -83.0928      59 -82.4191      60 -82.9882
      61 -82.7047      62 -82.3284      63 -83.2800      64 -82.9544      65 -82.3882
      66 -82.9938      67 -82.5518      68 -83.1139      69 -83.3334      70 -82.7415
      71 -83.5823      72 -83.0562      73 -82.4364      74 -83.0783      75 -83.2334
      76 -83.1622      77 -82.5120      78 -83.1758      79 -83.1701      80 -82.6628
      81 -82.6806      82 -83.1106      83 -83.1080      84 -83.5798      85 -83.4838
      86 -82.5022      87 -81.6817      88 -83.2010      89 -83.1087      90 -83.1358
      91 -82.4847      92 -82.5442      93 -82.6569      94 -82.6372      95 -83.1233
      96 -82.8757      97 -39.9402      98 -40.2414      99 -39.9746     100 -40.4160
     101 -40.0781     102 -40.4021     103 -98.4116     104 -98.5106     105 -98.4594
     106 -98.4013     107 -98.5173     108 -98.5866     109 -98.4166     110 -98.4989
     111 -73.2227     112 -72.0419     113 -71.8253     114 -71.7516     115 -71.8872
     116 -72.0436     117 -72.0066     118 -71.6959     119 -71.8054     120 -71.7464
```

Here p = 0.758, and C = 0.066 V with a scatter of 0.065 V, so the correction is 0.157 − 0.7225 × (−0.242)² + 0.7225 × (0.758)² − (0.758)(0.066) − (+1)(−0.018) = +0.498 eV. Charge 0 then relaxes by (−1443.0954 + (0.498)) − (−1444.2160 + (0.000)) = 1.62 eV.

At charge −1, with the atoms of charge 0, VASP ended with these iterations and levels, in eV.

```
       N       E                     dE             d eps       ncg     rms          rms(c)
DAV:   1    -0.144258624981E+04   -0.14426E+04   -0.20705E-04  1020   0.265E-02    0.174E-02
DAV:   2    -0.144258625719E+04   -0.73832E-05   -0.19798E-05   990   0.792E-03    0.180E-02
DAV:   3    -0.144258625323E+04    0.39665E-05   -0.45533E-06  1020   0.342E-03
   1 F= -.14425863E+04 E0= -.14425863E+04  d E =-.190074E-21  mag=     1.0000

  free  energy   TOTEN  =     -1442.58625323 eV
  energy  without entropy=    -1442.58625323  energy(sigma->0) =    -1442.58625323

 spin component 1
 k-point     1 :       0.2300   -0.2300   -0.2500
  band No.  band energies     occupation
    389      -1.6743      1.00000
    390      -1.3013      1.00000
    391      -1.2463      1.00000
    392      -1.1392      1.00000
    393      -1.0189      1.00000
    394       2.4785      1.00000
    395       3.1315      0.00000
    396       3.2140      0.00000
    397       3.3257      0.00000
    398       3.4393      0.00000
    399       3.5758      0.00000
    400       3.6413      0.00000
 spin component 2
 k-point     1 :       0.2300   -0.2300   -0.2500
  band No.  band energies     occupation
    388      -1.5394      1.00000
    389      -1.1975      1.00000
    390      -1.1348      1.00000
    391      -1.0903      1.00000
    392      -0.9868      1.00000
    393      -0.8204      1.00000
    394       3.1057      0.00000
    395       3.1897      0.00000
    396       3.2177      0.00000
    397       3.3300      0.00000
    398       3.4515      0.00000
    399       3.5871      0.00000
```

This single point took 3 min of wall time on 60 CPU cores. Its potentials at the atoms were these, and are compared with those of the old charge's relaxed cell. Its atoms are F 1 to 96, Ge 97 to 102, Sb 103 to 110 and Bi 111 to 120.

```
       1 -82.5585       2 -83.1350       3 -80.5021       4 -83.2859       5 -83.5825
       6 -83.0147       7 -83.5744       8 -83.2790       9 -82.6105      10 -82.9668
      11 -83.4589      12 -81.4816      13 -82.3787      14 -83.3642      15 -83.0279
      16 -83.0377      17 -82.5872      18 -83.4374      19 -81.2320      20 -83.6263
      21 -83.8837      22 -80.4468      23 -81.8442      24 -83.2137      25 -83.3893
      26 -81.2620      27 -82.6911      28 -82.7684      29 -82.8672      30 -82.5927
      31 -83.1623      32 -82.8786      33 -82.5131      34 -82.9325      35 -83.0288
      36 -83.0544      37 -83.2710      38 -82.6038      39 -83.4969      40 -83.2432
      41 -82.6299      42 -83.3201      43 -83.2672      44 -83.6545      45 -82.4252
      46 -83.5234      47 -83.0048      48 -82.6850      49 -82.9748      50 -83.2967
      51 -83.5850      52 -83.5687      53 -81.8753      54 -82.9745      55 -81.7816
      56 -83.3199      57 -83.0313      58 -83.5650      59 -82.5712      60 -82.5119
      61 -82.8937      62 -82.6495      63 -83.2471      64 -83.2422      65 -82.7793
      66 -83.1904      67 -83.0024      68 -83.0530      69 -83.5938      70 -82.8645
      71 -83.2192      72 -82.9462      73 -82.9255      74 -83.0883      75 -83.4140
      76 -83.6817      77 -82.3366      78 -83.2760      79 -82.4954      80 -82.8843
      81 -82.9958      82 -83.1767      83 -83.5552      84 -83.2271      85 -83.9377
      86 -82.9819      87 -81.8533      88 -83.4818      89 -83.4591      90 -83.5282
      91 -82.5952      92 -83.0037      93 -82.7393      94 -82.4101      95 -83.3912
      96 -83.3072      97 -40.2055      98 -40.4215      99 -40.1787     100 -40.6470
     101 -40.0300     102 -40.6232     103 -98.6989     104 -98.5961     105 -98.6284
     106 -98.6624     107 -98.9823     108 -98.6345     109 -98.4476     110 -98.9683
     111 -68.9369     112 -71.5841     113 -72.1072     114 -72.0442     115 -71.9484
     116 -71.4376     117 -71.5272     118 -72.1329     119 -72.1926     120 -72.1199
```

Here p = 0.000, and C = −0.033 V with a scatter of 0.052 V, so the correction is 0.000 − 0.7225 × (0.000)² + 0.7225 × (−1.000)² − (−1.000)(−0.033) − (−1)(0.000) = +0.689 eV. Charge −1 then relaxes by (−1442.5863 + (0.689)) − (−1443.9566 + (0.157)) = 1.90 eV.

The level is the difference of the two formation energies, 6.45 − (3.27) = 3.18 eV above the valence band. Between the two relaxed structures the atoms move by ΔQ = √(Σ m Δr²) = 5.23 amu^½ Å, and the furthest by 0.32 Å. ΔQ counts only the supercell's atoms, so the frequency takes the relaxation energies E′ before any correction, 1.121 eV at charge 0 and 1.370 eV at −1. Taking that one coordinate as harmonic, ħω = ħ√(2E′)/ΔQ is then 18.5 and 20.5 meV. The Huang–Rhys factors, the corrected energies over those, are 87.4 and 92.9. An emission band's width is √(8 ln 2) S_g ħω_g √(coth(ħω_e/2kT)/S_e), where g is the state that it ends in and e the one that it starts from.

| The carrier comes from or goes to the | Zero-phonon line (eV) | Absorption (eV) | Emission (eV) | Width at 300 K (eV) |
|---|---|---|---|---|
| conduction band | 6.33 − 3.18 = 3.14 | 3.14 + 1.62 = 4.76 ± 0.13 | 3.14 − 1.90 = 1.24 ± 0.06 | 0.82 |
| valence band | 3.18 | 3.18 + 1.90 = 5.09 ± 0.06 | 3.18 − 1.62 = 1.57 ± 0.13 | 0.64 |

### The Sb-on-Bi antisite (+1/0)

Among the native defects, the two relaxed states gave these values.

| State | E_defect − E_perfect (eV) | Far atoms' constant (V) | E_corr (eV) | E_f against the pure elements, at E_F = 0 (eV) |
|---|---|---|---|---|
| Sb-on-Bi antisite at +1 | 34.527 | 0.064 | 0.110 | −0.80 |
| Sb-on-Bi antisite at 0 | 33.507 | 0.000 | 0.000 | 0.83 |

At charge +1, with the atoms of charge 0, VASP ended with these iterations and levels, in eV.

```
       N       E                     dE             d eps       ncg     rms          rms(c)
DAV:   1    -0.137947581653E+04   -0.13795E+04   -0.30605E-03   945   0.748E-02    0.131E-01
DAV:   2    -0.137947576655E+04    0.49984E-04   -0.32662E-04   900   0.297E-02    0.130E-01
DAV:   3    -0.137947576871E+04   -0.21635E-05   -0.10144E-04   900   0.146E-02
   1 F= -.13794758E+04 E0= -.13794719E+04  d E =-.767707E-02  mag=     1.0000

  free  energy   TOTEN  =     -1379.47576871 eV
  energy  without entropy=    -1379.46809164  energy(sigma->0) =    -1379.47193018

 spin component 1
 k-point     1 :       0.2300   -0.2300   -0.2500
  band No.  band energies     occupation
    388      -2.2662      1.00000
    389      -2.2359      1.00000
    390      -2.2119      1.00000
    391      -2.1451      1.00000
    392      -2.0947      1.00000
    393      -2.0405      1.00000
    394       3.2115      0.00000
    395       3.3641      0.00000
    396       3.4513      0.00000
    397       3.5610      0.00000
    398       3.6401      0.00000
    399       3.7066      0.00000
 spin component 2
 k-point     1 :       0.2300   -0.2300   -0.2500
  band No.  band energies     occupation
    387      -2.2324      1.00000
    388      -2.2029      1.00000
    389      -2.1660      1.00000
    390      -2.1021      1.00000
    391      -2.0547      1.00000
    392      -1.9915      0.80993
    393      -1.9667      0.19007
    394       3.2729      0.00000
    395       3.3879      0.00000
    396       3.4700      0.00000
    397       3.5767      0.00000
    398       3.6643      0.00000
```

This single point took 5 min of wall time on 60 CPU cores. Its potentials at the atoms were these, and are compared with those of the old charge's relaxed cell. Its atoms are F 1 to 96, Ge 97 to 102, Sb 103 to 112 and Bi 113 to 120.

```
       1 -82.4216       2 -83.2040       3 -82.5622       4 -82.9991       5 -83.4853
       6 -82.9522       7 -83.3238       8 -83.0864       9 -83.9498      10 -83.0591
      11 -83.3891      12 -83.1607      13 -82.3230      14 -83.2889      15 -82.8216
      16 -82.9485      17 -83.1437      18 -83.1226      19 -83.2024      20 -83.2802
      21 -83.7437      22 -82.5259      23 -81.9215      24 -83.3369      25 -83.2641
      26 -83.2063      27 -82.4859      28 -84.0197      29 -82.8707      30 -82.4685
      31 -84.3348      32 -82.8817      33 -82.4490      34 -83.0920      35 -82.5593
      36 -83.2460      37 -83.2729      38 -82.7881      39 -83.2691      40 -83.2882
      41 -82.6901      42 -83.0746      43 -83.1784      44 -83.2220      45 -82.1933
      46 -83.3742      47 -83.0288      48 -82.7504      49 -82.6820      50 -83.2560
      51 -83.2179      52 -83.5136      53 -83.4175      54 -82.5386      55 -82.2015
      56 -83.1579      57 -83.2613      58 -83.1488      59 -82.4465      60 -82.7430
      61 -82.8872      62 -82.4150      63 -83.1539      64 -82.9505      65 -82.5186
      66 -82.9835      67 -82.6500      68 -82.9703      69 -83.3652      70 -82.9312
      71 -83.3965      72 -83.1884      73 -82.7967      74 -83.2780      75 -83.2714
      76 -83.3261      77 -82.2108      78 -83.1734      79 -82.8517      80 -82.9588
      81 -82.7142      82 -83.1168      83 -83.2724      84 -83.3178      85 -83.5307
      86 -82.6044      87 -82.0065      88 -83.1973      89 -83.1643      90 -83.2927
      91 -82.4504      92 -82.8017      93 -83.6882      94 -82.4500      95 -83.1711
      96 -83.0339      97 -40.1288      98 -40.7468      99 -40.1548     100 -40.4280
     101 -40.3355     102 -40.4550     103 -98.5570     104 -98.3691     105 -98.5042
     106 -99.5770     107 -98.4459     108 -98.4850     109 -98.5243     110 -98.5096
     111 -98.3277     112 -98.6274     113 -72.2309     114 -72.2286     115 -71.8874
     116 -71.9294     117 -71.8535     118 -71.9288     119 -71.9273     120 -71.9294
```

Here p = 0.000, and C = 0.209 V with a scatter of 0.079 V, so the correction is 0.000 − 0.7225 × (0.000)² + 0.7225 × (1.000)² − (1.000)(0.209) − (+1)(0.000) = +0.513 eV. Charge +1 then relaxes by (−1379.4719 + (0.513)) − (−1380.2862 + (0.110)) = 1.22 eV. At these atoms the hole is spread widely enough to count as a band's, so the defect's own relaxation energy may be larger than this.

At charge 0, with the atoms of charge +1, VASP ended with these iterations and levels, in eV.

```
       N       E                     dE             d eps       ncg     rms          rms(c)
...
DAV:   2    -0.137994057423E+04    0.46432E+00   -0.24812E+00   840   0.282E+00    0.246E+00
DAV:   3    -0.137992224692E+04    0.18327E-01   -0.41245E-01   840   0.124E+00    0.119E+00
DAV:   4    -0.137992663913E+04   -0.43922E-02   -0.51404E-02   840   0.512E-01    0.566E-01
DAV:   5    -0.137992820866E+04   -0.15695E-02   -0.26075E-02   840   0.309E-01    0.202E-01
DAV:   6    -0.137992798435E+04    0.22431E-03   -0.35966E-03   840   0.114E-01    0.143E-01
DAV:   7    -0.137992799392E+04   -0.95686E-05   -0.64744E-04   495   0.655E-02
   1 F= -.13799280E+04 E0= -.13799280E+04  d E =-.335988E-33

  free  energy   TOTEN  =     -1379.92799392 eV
  energy  without entropy=    -1379.92799392  energy(sigma->0) =    -1379.92799392

 k-point     1 :       0.2300   -0.2300   -0.2500
  band No.  band energies     occupation
    388      -2.1331      2.00000
    389      -2.0986      2.00000
    390      -2.0684      2.00000
    391      -2.0275      2.00000
    392      -1.8231      2.00000
    393       0.9623      2.00000
    394       3.1770      0.00000
    395       3.2655      0.00000
    396       3.3908      0.00000
    397       3.5180      0.00000
    398       3.5801      0.00000
    399       3.6961      0.00000
```

This single point took 1 min of wall time on 60 CPU cores. Its potentials at the atoms were these, and are compared with those of the old charge's relaxed cell. Its atoms are F 1 to 96, Ge 97 to 102, Sb 103 to 112 and Bi 113 to 120.

```
       1 -82.2861       2 -83.3527       3 -82.4877       4 -83.3637       5 -83.2973
       6 -83.1093       7 -83.4543       8 -83.2505       9 -81.7454      10 -83.2341
      11 -83.1341      12 -82.4108      13 -82.4913      14 -83.3485      15 -82.9760
      16 -83.1724      17 -82.5621      18 -83.4105      19 -83.2762      20 -83.6022
      21 -83.5272      22 -82.5018      23 -81.9312      24 -82.3606      25 -83.2840
      26 -83.2320      27 -82.4535      28 -81.9922      29 -82.9811      30 -82.4053
      31 -83.1495      32 -82.2147      33 -82.6752      34 -83.0129      35 -82.8839
      36 -82.8656      37 -83.5469      38 -82.8963      39 -83.5793      40 -83.2955
      41 -82.9027      42 -83.3255      43 -83.5338      44 -83.5383      45 -82.2211
      46 -83.5634      47 -83.0342      48 -82.9613      49 -82.9344      50 -83.2003
      51 -83.3269      52 -83.6862      53 -83.5775      54 -82.7840      55 -81.8261
      56 -83.4606      57 -83.2213      58 -83.4853      59 -82.6271      60 -82.8940
      61 -83.0405      62 -82.6253      63 -83.3898      64 -83.3025      65 -82.7289
      66 -83.1920      67 -82.7707      68 -83.1380      69 -83.1783      70 -82.7949
      71 -82.4674      72 -82.9627      73 -82.8731      74 -82.9420      75 -83.1326
      76 -83.5317      77 -82.4720      78 -83.2202      79 -82.8123      80 -82.7548
      81 -83.0999      82 -83.0573      83 -83.3956      84 -83.2614      85 -83.7603
      86 -82.8128      87 -81.9231      88 -83.1482      89 -83.3259      90 -83.1880
      91 -82.2794      92 -82.9280      93 -82.2214      94 -82.2610      95 -83.5017
      96 -83.2835      97 -40.2824      98 -40.4346      99 -40.2888     100 -40.6665
     101 -40.0399     102 -40.7261     103 -98.3438     104 -98.6665     105 -98.4019
     106 -96.3447     107 -98.7374     108 -98.6802     109 -98.8190     110 -98.2078
     111 -98.2069     112 -98.7370     113 -72.0065     114 -71.9295     115 -72.1016
     116 -72.0681     117 -71.9820     118 -72.1448     119 -72.0429     120 -72.0242
```

Here p = −0.758, and C = −0.061 V with a scatter of 0.041 V, so the correction is 0.110 − 0.7225 × (0.242)² + 0.7225 × (−0.758)² − (−0.758)(−0.061) − (−1)(0.064) = +0.502 eV. Charge 0 then relaxes by (−1379.9280 + (0.502)) − (−1381.3060 + (0.000)) = 1.88 eV.

The level is the difference of the two formation energies, 0.83 − (−0.80) = 1.64 eV above the valence band. Charge +1 is never the lowest, so it is metastable. A carrier spread out at the other charge's atoms, so the marked energies may be only bounds, with no band shape.

| The carrier comes from or goes to the | Zero-phonon line (eV) | Absorption (eV) | Emission (eV) | Width at 300 K (eV) |
|---|---|---|---|---|
| conduction band | 6.33 − 1.64 = 4.69 | 4.69 + 1.22 = 5.91 ± 0.08 or more | 4.69 − 1.88 = 2.81 ± 0.09 |  |
| valence band | 1.64 | 1.64 + 1.88 = 3.52 ± 0.09 | 1.64 − 1.22 = 0.42 ± 0.08 or less |  |

### The Sb-on-Bi antisite (+2/+1)

Among the native defects, the two relaxed states gave these values.

| State | E_defect − E_perfect (eV) | Far atoms' constant (V) | E_corr (eV) | E_f against the pure elements, at E_F = 0 (eV) |
|---|---|---|---|---|
| Sb-on-Bi antisite at +2 | 34.152 | 0.127 | 0.444 | −3.61 |
| Sb-on-Bi antisite at +1 | 34.527 | 0.064 | 0.110 | −0.80 |

At charge +2, with the atoms of charge +1, VASP ended with these iterations and levels, in eV.

```
       N       E                     dE             d eps       ncg     rms          rms(c)
...
DAV:   3    -0.137869129748E+04   -0.20701E-02   -0.60228E-01   840   0.156E+00    0.150E+00
DAV:   4    -0.137869684221E+04   -0.55447E-02   -0.16582E-01   930   0.106E+00    0.919E-01
DAV:   5    -0.137868680760E+04    0.10035E-01   -0.46678E-02   840   0.453E-01    0.400E-01
DAV:   6    -0.137868725136E+04   -0.44376E-03   -0.14584E-02   975   0.324E-01    0.175E-01
DAV:   7    -0.137868788388E+04   -0.63252E-03   -0.25480E-03   855   0.126E-01    0.156E-01
DAV:   8    -0.137868788514E+04   -0.12629E-05   -0.36133E-04   480   0.591E-02
   1 F= -.13786879E+04 E0= -.13786879E+04  d E =-.553299E-04

  free  energy   TOTEN  =     -1378.68788514 eV
  energy  without entropy=    -1378.68782981  energy(sigma->0) =    -1378.68785747

 k-point     1 :       0.2300   -0.2300   -0.2500
  band No.  band energies     occupation
    387      -2.1856      2.00000
    388      -2.1278      2.00000
    389      -2.0374      2.00000
    390      -1.9872      2.00000
    391      -1.9744      2.00000
    392      -1.9069      1.99947
    393      -1.8088      0.00053
    394       3.1907      0.00000
    395       3.2564      0.00000
    396       3.4472      0.00000
    397       3.5731      0.00000
    398       3.6070      0.00000
```

This single point took 1 min of wall time on 60 CPU cores. Its potentials at the atoms were these, and are compared with those of the old charge's relaxed cell. Its atoms are F 1 to 96, Ge 97 to 102, Sb 103 to 112 and Bi 113 to 120.

```
       1 -82.3864       2 -83.2799       3 -82.6838       4 -83.0807       5 -83.4461
       6 -82.9975       7 -83.1489       8 -82.9790       9 -84.7120      10 -82.9903
      11 -83.3604      12 -83.6485      13 -82.2430      14 -83.2160      15 -82.7145
      16 -83.0722      17 -84.6634      18 -83.0565      19 -83.3333      20 -83.2089
      21 -83.7387      22 -82.6399      23 -81.7433      24 -83.0041      25 -83.2438
      26 -83.3413      27 -82.2975      28 -84.7738      29 -82.6182      30 -82.2817
      31 -85.1597      32 -83.2230      33 -82.3570      34 -83.2360      35 -82.4023
      36 -83.5226      37 -83.1978      38 -82.7366      39 -83.1908      40 -83.3255
      41 -82.5012      42 -83.0880      43 -83.1169      44 -83.0382      45 -82.0952
      46 -83.4416      47 -83.0596      48 -82.6740      49 -82.5185      50 -83.1353
      51 -83.0935      52 -83.5474      53 -83.3995      54 -82.3943      55 -82.3827
      56 -83.0042      57 -83.3717      58 -83.1002      59 -82.3349      60 -82.5544
      61 -82.7911      62 -82.2778      63 -82.9706      64 -82.8655      65 -82.4110
      66 -82.9016      67 -82.5567      68 -82.8337      69 -83.6313      70 -83.0488
      71 -85.1379      72 -83.3783      73 -82.6587      74 -83.3885      75 -83.6302
      76 -83.2000      77 -82.1542      78 -83.1880      79 -82.8011      80 -83.2107
      81 -82.7366      82 -83.0876      83 -83.2777      84 -83.3675      85 -83.4359
      86 -82.5088      87 -81.7604      88 -83.1686      89 -83.0558      90 -83.2335
      91 -82.8742      92 -82.7147      93 -84.8360      94 -82.8354      95 -83.1371
      96 -82.9947      97 -40.0133      98 -41.2114      99 -40.0992     100 -40.3256
     101 -40.5901     102 -40.4434     103 -98.3753     104 -98.3032     105 -98.6703
     106-101.3710     107 -98.3337     108 -98.4330     109 -98.3893     110 -98.9517
     111 -98.3839     112 -98.5539     113 -72.3012     114 -72.3425     115 -71.6481
     116 -71.9296     117 -71.7730     118 -71.8415     119 -71.8726     120 -71.8667
```

Here p = −0.758, and C = 0.147 V with a scatter of 0.059 V, so the correction is 0.110 − 0.7225 × (0.242)² + 0.7225 × (1.242)² − (1.242)(0.147) − (+1)(0.064) = +0.936 eV. Charge +2 then relaxes by (−1378.6879 + (0.936)) − (−1380.6609 + (0.444)) = 2.47 eV.

At charge +1, with the atoms of charge +2, VASP ended with these iterations and levels, in eV.

```
       N       E                     dE             d eps       ncg     rms          rms(c)
DAV:   1    -0.137812798306E+04   -0.13781E+04   -0.17716E-03   900   0.431E-02    0.249E-02
DAV:   2    -0.137812801357E+04   -0.30507E-04   -0.10785E-04   900   0.154E-02    0.274E-02
DAV:   3    -0.137812800682E+04    0.67522E-05   -0.20373E-05   900   0.683E-03
   1 F= -.13781280E+04 E0= -.13781280E+04  d E =-.492409E-11  mag=     1.0000

  free  energy   TOTEN  =     -1378.12800682 eV
  energy  without entropy=    -1378.12800682  energy(sigma->0) =    -1378.12800682

 spin component 1
 k-point     1 :       0.2300   -0.2300   -0.2500
  band No.  band energies     occupation
    388      -2.2141      1.00000
    389      -2.1544      1.00000
    390      -2.1370      1.00000
    391      -2.1253      1.00000
    392      -2.0717      1.00000
    393       2.9088      1.00000
    394       3.2057      0.00000
    395       3.2668      0.00000
    396       3.4058      0.00000
    397       3.5326      0.00000
    398       3.5703      0.00000
    399       3.6834      0.00000
 spin component 2
 k-point     1 :       0.2300   -0.2300   -0.2500
  band No.  band energies     occupation
    387      -2.2216      1.00000
    388      -2.2077      1.00000
    389      -2.1501      1.00000
    390      -2.1346      1.00000
    391      -2.1201      1.00000
    392      -2.0591      1.00000
    393       3.1634      0.00000
    394       3.2356      0.00000
    395       3.3273      0.00000
    396       3.4211      0.00000
    397       3.5547      0.00000
    398       3.5930      0.00000
```

This single point took 5 min of wall time on 60 CPU cores. Its potentials at the atoms were these, and are compared with those of the old charge's relaxed cell. Its atoms are F 1 to 96, Ge 97 to 102, Sb 103 to 112 and Bi 113 to 120.

```
       1 -82.2789       2 -83.4715       3 -82.4588       4 -83.4019       5 -83.4367
       6 -83.1243       7 -83.3472       8 -83.2125       9 -82.3915      10 -83.0360
      11 -83.2865      12 -82.2836      13 -82.4900      14 -83.2890      15 -82.9253
      16 -83.4045      17 -83.8143      18 -83.2872      19 -83.4434      20 -83.5146
      21 -83.5874      22 -82.5327      23 -81.9382      24 -82.2494      25 -83.3780
      26 -83.3333      27 -82.4858      28 -82.7458      29 -82.9794      30 -82.4538
      31 -83.8552      32 -82.2174      33 -82.6611      34 -83.3087      35 -82.7643
      36 -83.1615      37 -83.4976      38 -82.7669      39 -83.5014      40 -83.4212
      41 -83.0083      42 -83.2696      43 -83.6346      44 -83.4674      45 -82.2362
      46 -83.7065      47 -83.1569      48 -82.8342      49 -82.9767      50 -83.2514
      51 -83.1546      52 -83.8831      53 -83.5923      54 -82.5933      55 -82.6017
      56 -83.2097      57 -83.3416      58 -83.4076      59 -82.6523      60 -82.9090
      61 -83.0233      62 -82.6205      63 -83.4455      64 -83.3356      65 -82.6918
      66 -83.1295      67 -82.7106      68 -83.1057      69 -82.7993      70 -82.8287
      71 -83.3686      72 -83.1520      73 -82.7218      74 -83.0063      75 -82.7847
      76 -83.4501      77 -82.3830      78 -83.2613      79 -83.1401      80 -82.8421
      81 -83.0809      82 -83.1528      83 -83.3974      84 -83.1204      85 -83.6107
      86 -82.7475      87 -81.8746      88 -82.8764      89 -83.1920      90 -83.2160
      91 -82.1384      92 -82.7479      93 -82.2510      94 -82.1155      95 -83.4732
      96 -83.2657      97 -40.2323      98 -40.7619      99 -40.2813     100 -40.6504
     101 -40.4556     102 -40.7058     103 -98.3213     104 -98.5946     105 -98.3830
     106 -97.8256     107 -98.6764     108 -98.6782     109 -98.6665     110 -97.8821
     111 -98.1974     112 -98.6815     113 -72.1539     114 -72.1714     115 -72.1083
     116 -71.9882     117 -72.1331     118 -72.0090     119 -71.8558     120 -71.9439
```

Here p = −1.516, and C = −0.095 V with a scatter of 0.049 V, so the correction is 0.444 − 0.7225 × (0.484)² + 0.7225 × (−0.516)² − (−0.516)(−0.095) − (−1)(0.127) = +0.546 eV. Charge +1 then relaxes by (−1378.1280 + (0.546)) − (−1380.2862 + (0.110)) = 2.59 eV.

The level is the difference of the two formation energies, −0.80 − (−3.61) = 2.81 eV above the valence band. Charge +1 is never the lowest, so it is metastable. No band shape: the two structures differ by up to 1.1 Å, by a rebuilding or a change of site, so absorption and emission needn't belong to one cycle.

| The carrier comes from or goes to the | Zero-phonon line (eV) | Absorption (eV) | Emission (eV) | Width at 300 K (eV) |
|---|---|---|---|---|
| conduction band | 6.33 − 2.81 = 3.52 | 3.52 + 2.47 = 5.99 ± 0.12 | 3.52 − 2.59 = 0.93 ± 0.15 |  |
| valence band | 2.81 | 2.81 + 2.59 = 5.40 ± 0.15 | 2.81 − 2.47 = 0.34 ± 0.12 |  |

### The Sb-on-Ge antisite (+1/0)

Among the native defects, the two relaxed states gave these values.

| State | E_defect − E_perfect (eV) | Far atoms' constant (V) | E_corr (eV) | E_f against the pure elements, at E_F = 0 (eV) |
|---|---|---|---|---|
| Sb-on-Ge antisite at +1 | −12.231 | −0.076 | 0.250 | −2.99 |
| Sb-on-Ge antisite at 0 | −9.900 | 0.000 | 0.000 | 1.86 |

At charge +1, with the atoms of charge 0, VASP ended with these iterations and levels, in eV.

```
       N       E                     dE             d eps       ncg     rms          rms(c)
...
DAV:   2    -0.142494923434E+04    0.44101E+00   -0.25856E+00   840   0.289E+00    0.255E+00
DAV:   3    -0.142492346584E+04    0.25768E-01   -0.43351E-01   840   0.139E+00    0.124E+00
DAV:   4    -0.142492778472E+04   -0.43189E-02   -0.59500E-02   840   0.553E-01    0.601E-01
DAV:   5    -0.142492872623E+04   -0.94150E-03   -0.27756E-02   870   0.338E-01    0.222E-01
DAV:   6    -0.142492833704E+04    0.38918E-03   -0.47713E-03   855   0.127E-01    0.142E-01
DAV:   7    -0.142492822181E+04    0.11523E-03   -0.53933E-04   525   0.630E-02
   1 F= -.14249282E+04 E0= -.14249282E+04  d E =-.156040E-30

  free  energy   TOTEN  =     -1424.92822181 eV
  energy  without entropy=    -1424.92822181  energy(sigma->0) =    -1424.92822181

 k-point     1 :       0.2300   -0.2300   -0.2500
  band No.  band energies     occupation
    388      -1.8806      2.00000
    389      -1.7896      2.00000
    390      -1.7141      2.00000
    391      -1.6701      2.00000
    392      -1.6616      2.00000
    393      -1.6291      2.00000
    394      -0.5390      0.00000
    395       3.4208      0.00000
    396       3.5338      0.00000
    397       3.5953      0.00000
    398       3.7036      0.00000
    399       3.8192      0.00000
```

This single point took 1 min of wall time on 60 CPU cores. Its potentials at the atoms were these, and are compared with those of the old charge's relaxed cell. Its atoms are F 1 to 96, Ge 97 to 101, Sb 102 to 111 and Bi 112 to 120.

```
       1 -82.1908       2 -82.8736       3 -82.4347       4 -83.1271       5 -83.3049
       6 -84.5782       7 -83.2239       8 -84.0925       9 -82.2949      10 -84.9776
      11 -82.9883      12 -83.1191      13 -82.1937      14 -83.2604      15 -84.4892
      16 -82.4996      17 -82.6011      18 -83.0837      19 -83.1270      20 -83.0696
      21 -83.3449      22 -82.3536      23 -81.3689      24 -82.9200      25 -83.0126
      26 -83.2970      27 -82.1770      28 -82.6170      29 -84.2005      30 -82.1501
      31 -82.9474      32 -82.7436      33 -82.1886      34 -83.0190      35 -82.6803
      36 -82.7545      37 -83.1544      38 -82.7036      39 -82.9489      40 -82.7439
      41 -82.5042      42 -82.7946      43 -82.8967      44 -83.1926      45 -82.0529
      46 -83.0894      47 -82.4101      48 -82.4038      49 -82.5993      50 -82.8582
      51 -83.0304      52 -83.3595      53 -83.3871      54 -82.6761      55 -81.3762
      56 -82.8827      57 -83.2296      58 -82.9883      59 -82.1048      60 -82.8789
      61 -82.4414      62 -82.0623      63 -83.0197      64 -83.0437      65 -82.9545
      66 -82.7033      67 -82.3768      68 -82.6636      69 -83.1970      70 -82.5266
      71 -83.2362      72 -82.6860      73 -82.5471      74 -83.0075      75 -83.1345
      76 -83.1595      77 -82.0992      78 -83.0174      79 -82.4540      80 -82.8359
      81 -82.5299      82 -82.8981      83 -83.3871      84 -83.4270      85 -83.7021
      86 -82.4218      87 -84.3888      88 -83.3018      89 -82.8331      90 -83.0402
      91 -82.8157      92 -82.4705      93 -82.3478      94 -82.6328      95 -82.9742
      96 -82.9305      97 -40.3457      98 -39.7284      99 -40.1605     100 -39.7024
     101 -40.2568     102-100.9842     103 -98.2703     104 -98.2692     105 -98.4402
     106 -98.1605     107 -98.4248     108 -98.5394     109 -98.5690     110 -98.1973
     111 -98.4388     112 -71.5567     113 -71.9126     114 -71.5545     115 -71.8585
     116 -72.0815     117 -71.5601     118 -71.6332     119 -71.5723     120 -72.1912
```

Here p = 0.000, and C = 0.060 V with a scatter of 0.042 V, so the correction is 0.000 − 0.7225 × (0.000)² + 0.7225 × (1.000)² − (1.000)(0.060) − (+1)(0.000) = +0.663 eV. Charge +1 then relaxes by (−1424.9282 + (0.663)) − (−1427.0436 + (0.250)) = 2.53 eV.

At charge 0, with the atoms of charge +1, VASP ended with these iterations and levels, in eV.

```
       N       E                     dE             d eps       ncg     rms          rms(c)
DAV:   1    -0.142373553965E+04   -0.14237E+04   -0.13625E-03  1020   0.473E-02    0.455E-02
DAV:   2    -0.142373553624E+04    0.34062E-05   -0.84984E-05  1005   0.162E-02    0.510E-02
DAV:   3    -0.142373553815E+04   -0.19106E-05   -0.17211E-05  1020   0.663E-03
   1 F= -.14237355E+04 E0= -.14237350E+04  d E =-.110052E-02  mag=     1.0000

  free  energy   TOTEN  =     -1423.73553815 eV
  energy  without entropy=    -1423.73443764  energy(sigma->0) =    -1423.73498790

 spin component 1
 k-point     1 :       0.2300   -0.2300   -0.2500
  band No.  band energies     occupation
    389      -2.0547      1.00000
    390      -2.0252      1.00000
    391      -1.9674      1.00000
    392      -1.9074      1.00000
    393      -1.8864      1.00000
    394       3.3596      0.98452
    395       3.4206      0.01548
    396       3.5392      0.00000
    397       3.5926      0.00000
    398       3.7182      0.00000
    399       3.7720      0.00000
    400       3.8545      0.00000
 spin component 2
 k-point     1 :       0.2300   -0.2300   -0.2500
  band No.  band energies     occupation
    388      -2.0781      1.00000
    389      -2.0510      1.00000
    390      -2.0222      1.00000
    391      -1.9605      1.00000
    392      -1.9006      1.00000
    393      -1.8746      1.00000
    394       3.4321      0.00000
    395       3.4742      0.00000
    396       3.5847      0.00000
    397       3.6482      0.00000
    398       3.7746      0.00000
    399       3.8360      0.00000
```

This single point took 3 min of wall time on 60 CPU cores. Its potentials at the atoms were these, and are compared with those of the old charge's relaxed cell. Its atoms are F 1 to 96, Ge 97 to 101, Sb 102 to 111 and Bi 112 to 120.

```
       1 -82.3489       2 -82.8630       3 -82.5610       4 -82.8694       5 -83.2936
       6 -83.4113       7 -83.2367       8 -83.3822       9 -82.6655      10 -83.5156
      11 -83.2189      12 -83.2402      13 -82.2170      14 -83.1949      15 -82.9712
      16 -82.6792      17 -82.7301      18 -83.1503      19 -83.2468      20 -83.2444
      21 -83.5303      22 -82.5936      23 -81.7488      24 -83.1793      25 -83.1288
      26 -83.0670      27 -82.4058      28 -82.8160      29 -83.0469      30 -82.4217
      31 -83.1065      32 -82.9161      33 -82.3707      34 -82.8981      35 -82.4597
      36 -82.9407      37 -83.2479      38 -82.9704      39 -83.1602      40 -83.0372
      41 -82.6512      42 -83.1291      43 -82.9901      44 -83.2941      45 -82.1236
      46 -83.2079      47 -82.7559      48 -82.6501      49 -82.7108      50 -83.0995
      51 -83.0348      52 -83.3075      53 -83.4662      54 -82.4098      55 -81.7201
      56 -83.0834      57 -83.0233      58 -83.0370      59 -82.2071      60 -82.4026
      61 -82.7635      62 -82.2041      63 -82.9821      64 -82.8494      65 -82.4591
      66 -82.8925      67 -82.5599      68 -82.8927      69 -83.2120      70 -82.8254
      71 -83.2262      72 -83.0255      73 -82.7340      74 -83.3033      75 -83.3252
      76 -83.1951      77 -82.1969      78 -83.1958      79 -82.7420      80 -82.6648
      81 -82.7105      82 -82.9301      83 -83.1492      84 -83.2265      85 -83.4503
      86 -82.5204      87 -82.5542      88 -82.9214      89 -83.0739      90 -83.1884
      91 -82.2601      92 -82.5719      93 -82.6765      94 -82.2535      95 -83.0972
      96 -82.8749      97 -40.3649      98 -40.0717      99 -40.3320     100 -40.0429
     101 -40.3643     102 -98.3269     103 -98.4510     104 -98.2475     105 -98.4983
     106 -98.1275     107 -98.3286     108 -98.3280     109 -98.2114     110 -98.2218
     111 -98.4650     112 -71.7875     113 -71.8570     114 -71.8163     115 -71.5824
     116 -71.7220     117 -71.7410     118 -71.7166     119 -71.7028     120 -71.7894
```

Here p = −0.758, and C = −0.223 V with a scatter of 0.104 V, so the correction is 0.250 − 0.7225 × (0.242)² + 0.7225 × (−0.758)² − (−0.758)(−0.223) − (−1)(−0.076) = +0.379 eV. Charge 0 then relaxes by (−1423.7350 + (0.379)) − (−1424.7127 + (0.000)) = 1.36 eV. At these atoms the electron is spread widely enough to count as a band's, so the defect's own relaxation energy may be larger than this.

The level is the difference of the two formation energies, 1.86 − (−2.99) = 4.85 eV above the valence band. Charge 0 is never the lowest, so it is metastable. A carrier spread out at the other charge's atoms, so the marked energies may be only bounds, with no band shape.

| The carrier comes from or goes to the | Zero-phonon line (eV) | Absorption (eV) | Emission (eV) | Width at 300 K (eV) |
|---|---|---|---|---|
| conduction band | 6.33 − 4.85 = 1.48 | 1.48 + 2.53 = 4.01 ± 0.05 | 1.48 − 1.36 = 0.12 ± 0.12 or less |  |
| valence band | 4.85 | 4.85 + 1.36 = 6.20 ± 0.12 or more | 4.85 − 2.53 = 2.32 ± 0.05 |  |

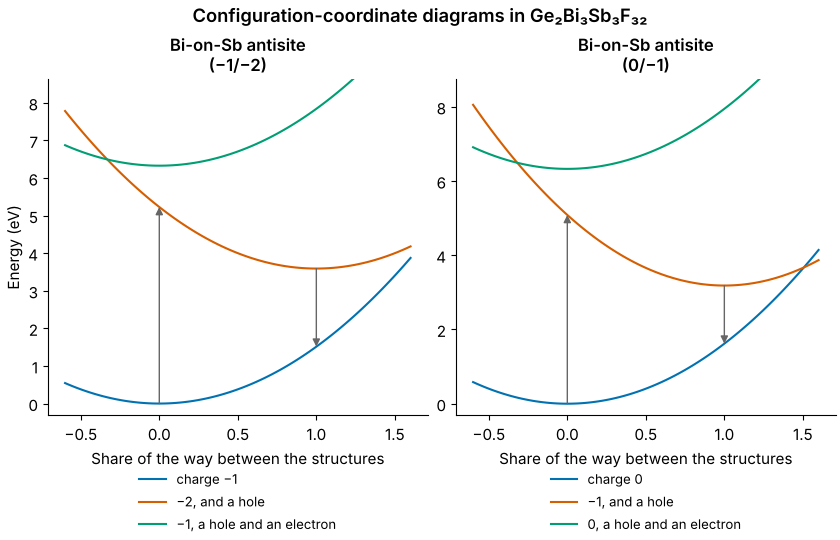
For two transitions that have a band shape, each charge state's energy along the straight line between the two relaxed structures, drawn as a parabola through its two calculated points. The arrow up is absorption of an electron from the valence band into the defect, and any arrow down is emission as a hole is caught. The green curve is the blue one raised by the gap.

### Limits

Only two points fix each parabola, so a large change of structure is described roughly. No transition's strength was calculated, nor the rate at which it would pass without light, so these are where bands would lie and not how bright they would be. An absorption above the gap would be hidden by the crystal's own. The error bars leave out the cell's size and the functional.
